# Simulated properties of Zn5Fe5Co5Br24O3, polymorph F1 (part 1 of 3)

The nominal charges in Zn5Fe5Co5Br24O3 are Zn +2, Fe +2, Co +2, Br -1 and O -2. A structure search gave the polymorphs and their orderings their names. “The learned potential” is the interatomic potential of that search. PET-MAD and PET-OMat are open learned potentials, and are named wherever they're used. Our DFT code, like VASP, is a plane-wave DFT code. These logs supplement a report on the compound, whose other calculations supply the inputs that aren't derived here.

F1-431, an ordering of polymorph F1, as partly relaxed in r²SCAN+rVV10 with no U, in fractional coordinates:
P1; a 6.441, b 6.449, c 27.613, α 86.4, β 87.4, γ 60.1
Zn 0.691 0.564 0.277
Zn 0.409 0.964 0.966
Zn 0.619 0.623 0.059
Zn 0.246 0.245 0.048
Zn 0.426 0.470 0.960
Fe 0.839 0.057 0.017
Fe 0.998 0.854 0.500
Fe 0.015 0.903 0.277
Fe 0.351 0.239 0.277
Fe 0.907 0.401 0.949
Co 0.641 0.812 0.722
Co 0.330 0.189 0.500
Co 0.975 0.144 0.722
Co 0.663 0.521 0.499
Co 0.308 0.478 0.722
Br 0.019 0.252 0.223
Br 0.638 0.131 0.774
Br 0.312 0.156 0.670
Br 0.014 0.556 0.331
Br 0.329 0.842 0.552
Br 0.001 0.202 0.447
Br 0.999 0.751 0.942
Br 0.995 0.649 0.075
Br 0.357 0.577 0.223
Br 0.971 0.467 0.773
Br 0.646 0.490 0.670
Br 0.347 0.891 0.330
Br 0.656 0.180 0.552
Br 0.338 0.530 0.447
Br 0.277 0.136 0.889
Br 0.347 0.938 0.111
Br 0.694 0.913 0.222
Br 0.303 0.799 0.774
Br 0.979 0.823 0.670
Br 0.682 0.224 0.331
Br 0.993 0.507 0.552
Br 0.665 0.868 0.447
Br 0.639 0.435 0.885
Br 0.687 0.263 0.101
O 0.070 0.164 0.001
O 0.505 0.177 0.999
O 0.572 0.638 0.991
Zn has 4 or 6 Br/O at 1.91–2.64 Å; Fe has 5 or 6 Br/O at 1.94–2.76 Å; Co has 6 Br at 2.57–2.59 Å.
By those neighbours, the Zn polyhedra share corners and edges with one another and form isolated groups and sheets; the Fe polyhedra share corners and edges with one another and form isolated groups, chains and sheets; the Co polyhedra share edges with one another and form sheets. All the bonds between cations and anions together form sheets.

F1-1, one ordering of polymorph F1, as partly relaxed in r²SCAN+rVV10 with no U, in fractional coordinates:
P1; a 6.441, b 6.441, c 27.664, α 89.0, β 86.4, γ 60.0
Zn 0.364 0.597 0.968
Zn 0.235 0.384 0.061
Zn 0.322 0.098 0.951
Zn 0.480 0.762 0.049
Zn 0.889 0.574 0.962
Fe 0.448 0.355 0.724
Fe 0.529 0.666 0.498
Fe 0.126 0.013 0.724
Fe 0.892 0.162 0.021
Fe 0.855 0.002 0.497
Co 0.253 0.319 0.274
Co 0.919 0.986 0.274
Co 0.191 0.336 0.498
Co 0.787 0.687 0.724
Co 0.586 0.652 0.274
Br 0.270 0.983 0.222
Br 0.770 0.354 0.776
Br 0.471 0.683 0.670
Br 0.570 0.989 0.326
Br 0.175 0.670 0.551
Br 0.208 0.000 0.444
Br 0.751 0.995 0.942
Br 0.639 0.007 0.076
Br 0.934 0.649 0.222
Br 0.445 0.018 0.777
Br 0.137 0.350 0.671
Br 0.237 0.656 0.325
Br 0.843 0.340 0.551
Br 0.876 0.660 0.444
Br 0.418 0.708 0.890
Br 0.280 0.658 0.112
Br 0.602 0.313 0.222
Br 0.096 0.693 0.778
Br 0.803 0.010 0.671
Br 0.904 0.322 0.325
Br 0.507 0.009 0.551
Br 0.539 0.329 0.444
Br 0.071 0.346 0.889
Br 0.944 0.317 0.103
O 0.226 0.938 0.002
O 0.674 0.495 0.002
O 0.205 0.427 0.993
Zn has 4 or 5 Br/O at 1.91–2.82 Å; Fe has 5 or 6 Br/O at 1.94–2.84 Å; Co has 6 Br at 2.56–2.62 Å.
By those neighbours, the Zn polyhedra share corners and edges with one another and form sheets; the Fe polyhedra share edges with one another and form isolated groups and sheets; the Co polyhedra share edges with one another and form isolated groups and sheets. All the bonds between cations and anions together form sheets.

A calculation below may use another cell or other axes, or relax the structure again.

## Magnetism of Zn5Fe5Co5Br24O3, polymorph F1

The report has this polymorph's magnetic study, which fixed its Hubbard U as follows.

Our DFT code, linear response in r²SCAN+U, polymorph F1, in a first state, with U in = Co 4.0 eV, Fe 4.0 eV, cell repeated 2×1×1
Crystal: 84 atoms, lattice volume = 1984.219 Å³
Fe (atom 3 and its equivalents): n₀ = 6.2557, χ₀ = -0.0795 eV⁻¹, χ = -0.0618 eV⁻¹, U = 3.582 eV
Fe (atom 4 and its equivalents): n₀ = 6.2561, χ₀ = -0.0794 eV⁻¹, χ = -0.0618 eV⁻¹, U = 3.578 eV
Fe (atom 5 and its equivalents): n₀ = 6.2556, χ₀ = -0.0795 eV⁻¹, χ = -0.0619 eV⁻¹, U = 3.581 eV
Fe (atom 6 and its equivalents): n₀ = 6.2403, χ₀ = -0.0713 eV⁻¹, χ = -0.0553 eV⁻¹, U = 4.057 eV
Fe (atom 7 and its equivalents): n₀ = 6.2563, χ₀ = -0.0794 eV⁻¹, χ = -0.0619 eV⁻¹, U = 3.577 eV
Co (atom 8 and its equivalents): n₀ = 7.2745, χ₀ = -0.0936 eV⁻¹, χ = -0.0681 eV⁻¹, U = 3.998 eV
Co (atom 9 and its equivalents): n₀ = 7.2742, χ₀ = -0.0936 eV⁻¹, χ = -0.0681 eV⁻¹, U = 3.997 eV
Co (atom 10 and its equivalents): n₀ = 7.2688, χ₀ = -0.0928 eV⁻¹, χ = -0.0678 eV⁻¹, U = 3.967 eV
(the other sites' lines are left out, though they count in each element's mean)

Our DFT code, linear response in r²SCAN+U, polymorph F1, in the lowest state of that study, with U in = Co 3.99 eV, Fe 3.67 eV, cell repeated 2×1×1
Crystal: 84 atoms, lattice volume = 1984.219 Å³
Fe (atom 3 and its equivalents): n₀ = 6.2665, χ₀ = -0.0838 eV⁻¹, χ = -0.0643 eV⁻¹, U = 3.617 eV
Fe (atom 4 and its equivalents): n₀ = 6.2648, χ₀ = -0.0834 eV⁻¹, χ = -0.0641 eV⁻¹, U = 3.615 eV
Fe (atom 5 and its equivalents): n₀ = 6.2662, χ₀ = -0.0838 eV⁻¹, χ = -0.0643 eV⁻¹, U = 3.618 eV
Fe (atom 6 and its equivalents): n₀ = 6.2477, χ₀ = -0.0746 eV⁻¹, χ = -0.0572 eV⁻¹, U = 4.092 eV
Fe (atom 7 and its equivalents): n₀ = 6.2645, χ₀ = -0.0834 eV⁻¹, χ = -0.0641 eV⁻¹, U = 3.617 eV
Co (atom 8 and its equivalents): n₀ = 7.2747, χ₀ = -0.0938 eV⁻¹, χ = -0.0682 eV⁻¹, U = 3.999 eV
Co (atom 9 and its equivalents): n₀ = 7.2745, χ₀ = -0.0937 eV⁻¹, χ = -0.0682 eV⁻¹, U = 3.998 eV
Co (atom 10 and its equivalents): n₀ = 7.2691, χ₀ = -0.0931 eV⁻¹, χ = -0.0679 eV⁻¹, U = 3.971 eV
(the other sites' lines are left out, though they count in each element's mean)

U by element, polymorph F1. The U used comes from the state before the last search, as the mean over that element's sites, and the last column is how far it moves when recalculated in that search's lowest state
element  U used (eV)  from             change (eV)
Co       3.99         linear response  0.0
Fe       3.67         linear response  0.04

## The Hubbard U of Zn5Fe5Co5Br24O3, polymorph F1

Semilocal functionals spread the electrons of a partly filled d or f shell too far, because each electron partly repels itself. DFT+U adds a penalty on fractional occupations of that shell, and its strength U has to come from somewhere. Here it is calculated in two ways, in VASP 6.6.1 with r²SCAN.

The structure is state F1-431 of polymorph F1. These are its lattice vectors in Å, and its atoms with their fractional coordinates:

```
   6.4406    0.0000    0.0000
   3.2106    5.5925    0.0000
   1.2305    1.3126   27.5542
1 O 0.0699 0.1643 0.0012
2 O 0.5048 0.1766 0.9995
3 O 0.5722 0.6379 0.9908
4 Fe 0.8394 0.0569 0.0173
5 Fe 0.9977 0.8541 0.4997
6 Fe 0.0147 0.9032 0.2766
7 Fe 0.3514 0.2394 0.2767
8 Fe 0.9068 0.4010 0.9489
9 Co 0.6409 0.8117 0.7221
10 Co 0.3296 0.1890 0.4997
11 Co 0.9747 0.1443 0.7222
12 Co 0.6633 0.5208 0.4994
13 Co 0.3083 0.4783 0.7221
14 Zn 0.6906 0.5645 0.2769
15 Zn 0.4093 0.9644 0.9664
16 Zn 0.6187 0.6227 0.0593
17 Zn 0.2461 0.2448 0.0482
18 Zn 0.4257 0.4698 0.9600
19 Br 0.0194 0.2521 0.2228
20 Br 0.6384 0.1308 0.7736
21 Br 0.3119 0.1564 0.6701
22 Br 0.0136 0.5561 0.3309
23 Br 0.3286 0.8416 0.5522
24 Br 0.0007 0.2017 0.4469
25 Br 0.9991 0.7512 0.9418
26 Br 0.9954 0.6486 0.0745
27 Br 0.3568 0.5774 0.2226
28 Br 0.9712 0.4668 0.7735
29 Br 0.6455 0.4896 0.6702
30 Br 0.3473 0.8909 0.3295
31 Br 0.6557 0.1796 0.5520
32 Br 0.3377 0.5298 0.4470
33 Br 0.2769 0.1358 0.8890
34 Br 0.3472 0.9384 0.1107
35 Br 0.6938 0.9130 0.2225
36 Br 0.3027 0.7993 0.7737
37 Br 0.9788 0.8231 0.6699
38 Br 0.6821 0.2242 0.3307
39 Br 0.9931 0.5067 0.5522
40 Br 0.6652 0.8675 0.4470
41 Br 0.6390 0.4354 0.8845
42 Br 0.6872 0.2634 0.1006
```

### The U that matches a hybrid functional

A hybrid functional removes part of the same self-interaction error as a U does, with no parameter for each element. So one way to fix U is to ask at which value r²SCAN+U leaves the same moment on the open shell as HSE06 does. That moment measures how far the shell's electrons are shared with its neighbours. All these runs have the cell of 42 atoms, a 2×2×1 k-mesh and a cutoff of 500 eV, so that they can be compared directly. The U has Dudarev's form, in which it stands for U − J, and is the same on every open shell. Every run starts from the orbitals at U = 4 eV, directly or through its neighbours in U, and is restarted if it doesn't settle, sometimes from free atoms. The inputs shown are excerpts, and the cycles shown are the last start's last. HSE06 has PRECFOCK = Fast. In the tables of moments, ion 4 is Fe, ion 5 is Fe, ion 6 is Fe, ion 7 is Fe, ion 8 is Fe, ion 9 is Co, ion 10 is Co, ion 11 is Co, ion 12 is Co, ion 13 is Co.

#### r²SCAN+U at U = 0 eV

```
DAV:  33    -0.566177811503E+03   -0.18158E-03   -0.13083E-04  4560   0.736E-02    0.313E-01
DAV:  34    -0.566177846411E+03   -0.34908E-04   -0.24688E-05  3135   0.621E-02
   1 F= -.56617785E+03 E0= -.56617785E+03  d E =-.187651E-15  mag=    35.0000

 magnetization (x)
# of ion       s       p       d       f       tot
    4        0.021   0.028   3.441   0.000   3.490
    5        0.016   0.014   3.482   0.000   3.512
    6        0.016   0.014   3.463   0.000   3.493
    7        0.016   0.014   3.464   0.000   3.494
    8        0.018   0.027   3.463   0.000   3.509
    9        0.010   0.007   2.530   0.000   2.546
   10        0.010   0.007   2.526   0.000   2.543
   11        0.010   0.007   2.530   0.000   2.546
   12        0.010   0.007   2.526   0.000   2.543
   13        0.010   0.007   2.530   0.000   2.546
```

| Spin | Highest filled level (eV) | Lowest empty level (eV) |
| --- | --- | --- |
| 1 | 1.5850 | 4.2566 |
| 2 | 2.6396 | 2.9814 |

The gap is 2.9814 − (2.6396) = 0.3418 eV.

#### r²SCAN+U at U = 2 eV

```
DAV:  23    -0.558718049082E+03   -0.47123E-03   -0.56374E-04  4950   0.187E-01    0.768E-02
DAV:  24    -0.558718022989E+03    0.26093E-04   -0.54648E-05  3315   0.538E-02
   1 F= -.55871802E+03 E0= -.55871802E+03  d E =-.412763E-44  mag=    35.0000

 magnetization (x)
# of ion       s       p       d       f       tot
    4        0.021   0.029   3.516   0.000   3.566
    5        0.016   0.016   3.536   0.000   3.569
    6        0.017   0.016   3.535   0.000   3.568
    7        0.017   0.016   3.536   0.000   3.568
    8        0.019   0.028   3.522   0.000   3.569
    9        0.011   0.008   2.605   0.000   2.624
   10        0.011   0.008   2.608   0.000   2.627
   11        0.011   0.008   2.605   0.000   2.624
   12        0.011   0.008   2.608   0.000   2.627
   13        0.011   0.008   2.605   0.000   2.624
```

| Spin | Highest filled level (eV) | Lowest empty level (eV) |
| --- | --- | --- |
| 1 | 1.3633 | 4.2740 |
| 2 | 2.1042 | 3.7228 |

The gap is 3.7228 − (2.1042) = 1.6186 eV.

#### r²SCAN+U at U = 4 eV

```
ENCUT = 500
LASPH = True
LMAXMIX = 6
EDIFF = 4.2e-05
ISMEAR = 0
SIGMA = 0.03
ISPIN = 2
LDAU = True
LDAUTYPE = 2
LDAUL = -1 2 2 -1 -1
LDAUU = 0 4 4 0 0
LDAUJ = 0 0 0 0 0
METAGGA = R2SCAN
ISTART = 0
ICHARG = 2
```

```
DAV:  51    -0.552136911588E+03   -0.14499E-03   -0.45220E-04  5190   0.130E-01    0.365E-02
DAV:  52    -0.552136931523E+03   -0.19935E-04   -0.13010E-04  4650   0.815E-02
   1 F= -.55213693E+03 E0= -.55213693E+03  d E =-.353128E-14  mag=    35.0000

 magnetization (x)
# of ion       s       p       d       f       tot
    4        0.022   0.029   3.575   0.000   3.625
    5        0.017   0.017   3.593   0.000   3.628
    6        0.017   0.017   3.594   0.000   3.629
    7        0.017   0.017   3.594   0.000   3.629
    8        0.019   0.028   3.578   0.000   3.626
    9        0.012   0.009   2.667   0.000   2.688
   10        0.012   0.010   2.669   0.000   2.691
   11        0.012   0.009   2.667   0.000   2.688
   12        0.012   0.010   2.669   0.000   2.691
   13        0.012   0.009   2.667   0.000   2.688
```

| Spin | Highest filled level (eV) | Lowest empty level (eV) |
| --- | --- | --- |
| 1 | 1.2121 | 4.2916 |
| 2 | 1.5523 | 4.2405 |

The gap is 4.2405 − (1.5523) = 2.6882 eV.

#### r²SCAN+U at U = 6 eV

```
DAV:   9    -0.546234192875E+03   -0.53048E-03   -0.47860E-03  8280   0.493E-01    0.818E-02
DAV:  10    -0.546234161465E+03    0.31410E-04   -0.41963E-04  6945   0.193E-01
   1 F= -.54623416E+03 E0= -.54623416E+03  d E =-.982339E-19  mag=    35.0000

 magnetization (x)
# of ion       s       p       d       f       tot
    4        0.022   0.029   3.621   0.000   3.672
    5        0.018   0.018   3.639   0.000   3.675
    6        0.018   0.018   3.640   0.000   3.676
    7        0.018   0.018   3.640   0.000   3.677
    8        0.020   0.028   3.624   0.000   3.672
    9        0.012   0.011   2.715   0.000   2.738
   10        0.013   0.011   2.717   0.000   2.740
   11        0.012   0.011   2.715   0.000   2.738
   12        0.013   0.011   2.717   0.000   2.740
   13        0.012   0.011   2.715   0.000   2.738
```

| Spin | Highest filled level (eV) | Lowest empty level (eV) |
| --- | --- | --- |
| 1 | 1.1299 | 4.3047 |
| 2 | 1.1365 | 4.3239 |

The gap is 4.3047 − (1.1365) = 3.1682 eV.

#### r²SCAN+U at U = 8 eV

```
DAV:  10    -0.540875720744E+03    0.17044E-05   -0.43661E-04  6720   0.196E-01    0.669E-02
DAV:  11    -0.540875754208E+03   -0.33464E-04   -0.10370E-04  4215   0.228E-01
   1 F= -.54087575E+03 E0= -.54087575E+03  d E =-.469014E-16  mag=    35.0000

 magnetization (x)
# of ion       s       p       d       f       tot
    4        0.022   0.029   3.658   0.000   3.709
    5        0.018   0.019   3.675   0.000   3.713
    6        0.018   0.019   3.676   0.000   3.714
    7        0.018   0.019   3.676   0.000   3.714
    8        0.020   0.028   3.661   0.000   3.709
    9        0.013   0.011   2.751   0.000   2.775
   10        0.013   0.012   2.752   0.000   2.777
   11        0.013   0.011   2.751   0.000   2.775
   12        0.013   0.012   2.753   0.000   2.777
   13        0.013   0.011   2.751   0.000   2.775
```

| Spin | Highest filled level (eV) | Lowest empty level (eV) |
| --- | --- | --- |
| 1 | 1.0884 | 4.3168 |
| 2 | 0.9992 | 4.3673 |

The gap is 4.3168 − (1.0884) = 3.2284 eV.

#### r²SCAN+U at U = 10 eV

```
DAV:  13    -0.535959132333E+03   -0.43893E-04   -0.15880E-04  4200   0.101E-01    0.215E-02
DAV:  14    -0.535959171588E+03   -0.39255E-04   -0.93110E-05  3825   0.947E-02
   1 F= -.53595917E+03 E0= -.53595917E+03  d E =-.207540E-32  mag=    35.0000

 magnetization (x)
# of ion       s       p       d       f       tot
    4        0.021   0.028   3.689   0.000   3.739
    5        0.018   0.020   3.704   0.000   3.742
    6        0.018   0.020   3.705   0.000   3.743
    7        0.018   0.020   3.705   0.000   3.743
    8        0.020   0.028   3.691   0.000   3.739
    9        0.013   0.012   2.778   0.000   2.804
   10        0.014   0.012   2.780   0.000   2.806
   11        0.013   0.012   2.778   0.000   2.804
   12        0.014   0.012   2.780   0.000   2.806
   13        0.013   0.012   2.778   0.000   2.804
```

| Spin | Highest filled level (eV) | Lowest empty level (eV) |
| --- | --- | --- |
| 1 | 1.0662 | 4.3273 |
| 2 | 0.9745 | 4.3949 |

The gap is 4.3273 − (1.0662) = 3.2611 eV.

#### HSE06

```
ENCUT = 500
LASPH = True
LMAXMIX = 6
EDIFF = 0.000168
ISMEAR = 0
SIGMA = 0.03
ISPIN = 2
GGA = PE
LHFCALC = True
HFSCREEN = 0.20787
PRECFOCK = Fast
ISTART = 1
ICHARG = 0
```

```
DAV:   8    -0.230177934321E+03    0.20101E-03   -0.88431E-04  4744   0.369E-01    0.239E-01
DAV:   9    -0.230177882600E+03    0.51720E-04   -0.68780E-04  4192   0.306E-01
   1 F= -.23017788E+03 E0= -.23017788E+03  d E =-.122343E-18  mag=    35.0000

 magnetization (x)
# of ion       s       p       d       f       tot
    4        0.018   0.030   3.520   0.000   3.568
    5        0.013   0.017   3.537   0.000   3.567
    6        0.013   0.017   3.537   0.000   3.568
    7        0.013   0.017   3.537   0.000   3.568
    8        0.016   0.029   3.522   0.000   3.567
    9        0.008   0.007   2.615   0.000   2.630
   10        0.009   0.007   2.617   0.000   2.633
   11        0.008   0.007   2.615   0.000   2.630
   12        0.009   0.007   2.617   0.000   2.633
   13        0.008   0.007   2.615   0.000   2.630
```

| Spin | Highest filled level (eV) | Lowest empty level (eV) |
| --- | --- | --- |
| 1 | 0.8907 | 4.5626 |
| 2 | 1.2855 | 4.2093 |

The gap is 4.2093 − (1.2855) = 2.9238 eV.

#### Matching

The gap matches HSE06's at U = 4 + 2 × (2.9238 − 2.6882) / (3.1682 − 2.6882) = 4.98 eV. Between those runs, 0.1 eV of gap is worth 0.42 eV of U.

The gap reaches half of HSE06's at U = 0 + 2 × (1.4619 − 0.3418) / (1.6186 − 0.3418) = 1.75 eV. No shell that gets a U is given a lower one, so that the crystal stays clearly an insulator, as it is in HSE06.

Fe's mean moment is 3.5306 μB in HSE06, and 3.5290 and 3.5868 at U = 2 and 4 eV. So U = 2 + 2 × (3.5306 − 3.5290) / (3.5868 − 3.5290) = 2.06 eV. Atom by atom the same working gives 2.14, 2.04, 2.07, 2.03, 2.00, and those that match have a standard deviation of 0.05 eV. The moment changes by 0.0289 μB per eV there, so its last printed digit is worth 0.03 eV. In quadrature these give ± 0.06 eV, which is numerical only.

Co's mean moment is 2.6158 μB in HSE06, and 2.6062 and 2.6678 at U = 2 and 4 eV. So U = 2 + 2 × (2.6158 − 2.6062) / (2.6678 − 2.6062) = 2.31 eV. Atom by atom the same working gives 2.32, 2.30, 2.32, 2.30, 2.32, and those that match have a standard deviation of 0.01 eV. The moment changes by 0.0308 μB per eV there, so its last printed digit is worth 0.03 eV. In quadrature these give ± 0.04 eV, which is numerical only.

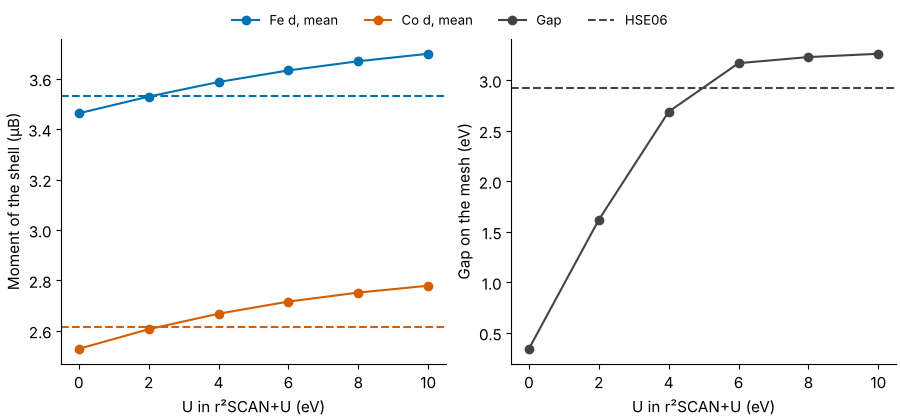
The open shell's moment (left) and the gap (right) in r²SCAN+U against U. The dashed lines are HSE06's values on the same cell and k-mesh.

### Linear response

The exact energy is straight between whole numbers of electrons, and a semilocal functional's is curved. DFT+U assumes that the same should hold for one shell. Linear response measures that curvature. The levels of one atom's shell are lowered by a small amount α, and the shell's electrons N are counted. With the density held the answer is χ₀ = dN/dα, which comes from the orbitals mixing anew, and in a metal also from their refilling. Once the density is self-consistent it is χ, which the electrons' repulsion has made smaller. Then U = 1/χ − 1/χ₀. In VASP the shift is LDAUTYPE = 3, whose LDAUU and LDAUJ lower the two spins' levels. It can't be joined with a U, so the state that answers is plain r²SCAN's. A meta-GGA's potential depends on the kinetic-energy density too, so that is held along with the density. The occupation matrices are held with them, which is why the bare count is read from the table of charges. Only the shifted atom's own answer is inverted, and not the matrix over all sites.

#### Fe (atom 5), in a cell of 42 atoms

The cell is the primitive one, which puts the shifted atom's nearest image 6.44 Å away, and the k-mesh is 3×3×1. The shifted atom is made a species of its own, so these outputs number the ions anew, with it as ion 1. Of the other Fe, ion 39 lies 13.33 Å from it, ion 40 lies 6.15 Å from it, ion 41 lies 7.17 Å from it, ion 42 lies 12.62 Å from it.

The main lines of the ground state's input and its cycles, both from its last start if it needed several, the shell's occupation matrix for each spin, and the charges and moments:

```
ENCUT = 500
LASPH = True
LMAXMIX = 6
EDIFF = 1.26e-05
ISMEAR = 0
SIGMA = 0.03
ISPIN = 2
METAGGA = R2SCAN
LDAU = True
LDAUTYPE = 3
LDAUL = 2 -1 -1 -1 -1 2
LDAUU = 0 0 0 0 0 0
LDAUJ = 0 0 0 0 0 0
ISTART = 1
ICHARG = 0
```

```
       N       E                     dE             d eps       ncg     rms          rms(c)
DAV:   1    -0.566313829980E+03   -0.56631E+03   -0.19225E-05  4314   0.222E-02    0.455E-03
DAV:   2    -0.566313830246E+03   -0.26565E-06   -0.21947E-06  3693   0.224E-02    0.393E-03
DAV:   3    -0.566313830655E+03   -0.40892E-06   -0.19026E-06  3495   0.113E-02    0.395E-03
DAV:   4    -0.566313830928E+03   -0.27328E-06   -0.15953E-06  3423   0.174E-02    0.392E-03
DAV:   5    -0.566313830716E+03    0.21153E-06   -0.89758E-07  3315   0.113E-02
   1 F= -.56631383E+03 E0= -.56631383E+03  d E =-.105510E-15  mag=    35.0000
```

```
spin component  1
  0.9176 -0.0111  0.0007 -0.0037  0.0034
 -0.0111  0.9276 -0.0007 -0.0024  0.0037
  0.0007 -0.0007  0.9155  0.0005  0.0003
 -0.0037 -0.0024  0.0005  0.9247  0.0157
  0.0034  0.0037  0.0003  0.0157  0.9134
spin component  2
  0.1628  0.0536  0.0016  0.1535 -0.2277
  0.0536  0.1611 -0.0105  0.1238 -0.1549
  0.0016 -0.0105  0.0234  0.0019  0.0070
  0.1535  0.1238  0.0019  0.3137 -0.2439
 -0.2277 -0.1549  0.0070 -0.2439  0.4474
```

```
 total charge
# of ion       s       p       d       f       tot
    1        2.111   6.266   5.684   0.005  14.066
   39        2.118   6.289   5.695   0.011  14.113
   40        2.109   6.262   5.691   0.005  14.067
   41        2.109   6.262   5.691   0.005  14.068
   42        2.120   6.296   5.684   0.010  14.110

 magnetization (x)
# of ion       s       p       d       f       tot
    1        0.016   0.014   3.481   0.000   3.510
   39        0.021   0.028   3.441   0.000   3.490
   40        0.016   0.014   3.465   0.000   3.495
   41        0.016   0.014   3.465   0.000   3.494
   42        0.018   0.027   3.464   0.000   3.509
```

The two traces add to 4.5988 + 1.1084 = 5.7072 d electrons. The table of charges is a slightly different projection, and has 5.684. A run with the density held has this input, and a self-consistent one ICHARG = 1 in place of 11:

```
ENCUT = 500
LASPH = True
LMAXMIX = 6
EDIFF = 1.26e-05
ISMEAR = 0
SIGMA = 0.03
ISPIN = 2
METAGGA = R2SCAN
LDAU = True
LDAUTYPE = 3
LDAUL = 2 -1 -1 -1 -1 2
LDAUU = 0.1 0.0 0.0 0.0 0.0 0.0
LDAUJ = 0.1 0.0 0.0 0.0 0.0 0.0
ISTART = 1
ICHARG = 11
```

With the density held, and LDAUU = 0 and LDAUJ = 0, which should give back the ground state:

```
DAV:   5    -0.566313831032E+03   -0.37660E-07   -0.37456E-07  3054   0.811E-03
DAV:   6    -0.566313831064E+03   -0.32014E-07   -0.31848E-07  3054   0.515E-03
   1 F= -.56631383E+03 E0= -.56631383E+03  d E =-.893281E-16  mag=    35.0000

 total charge
# of ion       s       p       d       f       tot
    1        2.111   6.266   5.684   0.005  14.066
   39        2.118   6.289   5.695   0.011  14.113
   40        2.109   6.262   5.691   0.005  14.067
   41        2.109   6.262   5.691   0.005  14.068
   42        2.120   6.296   5.684   0.010  14.110

 magnetization (x)
# of ion       s       p       d       f       tot
    1        0.016   0.014   3.481   0.000   3.510
   39        0.021   0.028   3.441   0.000   3.490
   40        0.016   0.014   3.465   0.000   3.495
   41        0.016   0.014   3.465   0.000   3.494
   42        0.018   0.027   3.464   0.000   3.509
```

With the density held, and LDAUU = 0.1 and LDAUJ = 0.1:

```
DAV:   5    -0.566885587261E+03   -0.17587E-06   -0.17606E-06  3252   0.131E-02
DAV:   6    -0.566885587395E+03   -0.13429E-06   -0.13436E-06  3072   0.103E-02
   1 F= -.56688559E+03 E0= -.56688559E+03  d E =-.452909E-14  mag=    35.0000

 total charge
# of ion       s       p       d       f       tot
    1        2.110   6.266   5.705   0.005  14.086
   39        2.118   6.289   5.695   0.011  14.113
   40        2.109   6.262   5.691   0.005  14.067
   41        2.109   6.262   5.691   0.005  14.068
   42        2.120   6.296   5.684   0.010  14.110

 magnetization (x)
# of ion       s       p       d       f       tot
    1        0.016   0.014   3.467   0.000   3.497
   39        0.021   0.028   3.441   0.000   3.490
   40        0.016   0.014   3.465   0.000   3.495
   41        0.016   0.014   3.465   0.000   3.494
   42        0.018   0.027   3.464   0.000   3.509
```

With the density held, and LDAUU = -0.1 and LDAUJ = -0.1:

```
DAV:   5    -0.565744210244E+03   -0.17129E-06   -0.17134E-06  3315   0.132E-02
DAV:   6    -0.565744210367E+03   -0.12308E-06   -0.12273E-06  3162   0.954E-03
   1 F= -.56574421E+03 E0= -.56574421E+03  d E =-.137088E-16  mag=    35.0000

 total charge
# of ion       s       p       d       f       tot
    1        2.111   6.266   5.662   0.005  14.044
   39        2.118   6.289   5.695   0.011  14.113
   40        2.109   6.262   5.691   0.005  14.067
   41        2.109   6.262   5.691   0.005  14.068
   42        2.120   6.296   5.684   0.010  14.110

 magnetization (x)
# of ion       s       p       d       f       tot
    1        0.016   0.014   3.496   0.000   3.526
   39        0.021   0.028   3.441   0.000   3.490
   40        0.016   0.014   3.465   0.000   3.495
   41        0.016   0.014   3.465   0.000   3.494
   42        0.018   0.027   3.464   0.000   3.509
```

Self-consistent, with LDAUU = 0.1 and LDAUJ = 0.1:

```
DAV:   9    -0.566884946340E+03    0.15737E-05   -0.10467E-05  4125   0.393E-02    0.602E-02
DAV:  10    -0.566884940904E+03    0.54359E-05   -0.68464E-06  3468   0.343E-02
   1 F= -.56688494E+03 E0= -.56688494E+03  d E =-.223184E-15  mag=    35.0000

spin component  1
  0.9176 -0.0111  0.0007 -0.0036  0.0034
 -0.0111  0.9276 -0.0006 -0.0023  0.0037
  0.0007 -0.0006  0.9155  0.0005  0.0003
 -0.0036 -0.0023  0.0005  0.9248  0.0156
  0.0034  0.0037  0.0003  0.0156  0.9133
spin component  2
  0.1636  0.0534  0.0016  0.1536 -0.2286
  0.0534  0.1623 -0.0107  0.1238 -0.1550
  0.0016 -0.0107  0.0238  0.0020  0.0071
  0.1536  0.1238  0.0020  0.3150 -0.2438
 -0.2286 -0.1550  0.0071 -0.2438  0.4494
```

The traces are 4.5988 + 1.1141 = 5.7129.

Self-consistent, with LDAUU = -0.1 and LDAUJ = -0.1:

```
DAV:   9    -0.565743465766E+03   -0.38486E-05   -0.17227E-05  4485   0.692E-02    0.580E-02
DAV:  10    -0.565743475023E+03   -0.92568E-05   -0.57263E-05  5142   0.404E-02
   1 F= -.56574348E+03 E0= -.56574348E+03  d E =-.163432E-16  mag=    35.0000

spin component  1
  0.9174 -0.0112  0.0007 -0.0037  0.0034
 -0.0112  0.9274 -0.0007 -0.0024  0.0037
  0.0007 -0.0007  0.9152  0.0005  0.0003
 -0.0037 -0.0024  0.0005  0.9245  0.0158
  0.0034  0.0037  0.0003  0.0158  0.9131
spin component  2
  0.1620  0.0536  0.0016  0.1530 -0.2266
  0.0536  0.1602 -0.0104  0.1234 -0.1544
  0.0016 -0.0104  0.0232  0.0018  0.0070
  0.1530  0.1234  0.0018  0.3124 -0.2432
 -0.2266 -0.1544  0.0070 -0.2432  0.4453
```

The traces are 4.5976 + 1.1031 = 5.7007.

With the density held, and LDAUU = 0.05 and LDAUJ = 0.05:

```
DAV:   5    -0.566599453033E+03   -0.10234E-06   -0.10245E-06  3054   0.973E-03
DAV:   6    -0.566599453113E+03   -0.80428E-07   -0.80461E-07  3054   0.897E-03
   1 F= -.56659945E+03 E0= -.56659945E+03  d E =-.562347E-15  mag=    35.0000

 total charge
# of ion       s       p       d       f       tot
    1        2.110   6.266   5.695   0.005  14.076
   39        2.118   6.289   5.695   0.011  14.113
   40        2.109   6.262   5.691   0.005  14.067
   41        2.109   6.262   5.691   0.005  14.068
   42        2.120   6.296   5.684   0.010  14.110

 magnetization (x)
# of ion       s       p       d       f       tot
    1        0.016   0.014   3.474   0.000   3.503
   39        0.021   0.028   3.441   0.000   3.490
   40        0.016   0.014   3.465   0.000   3.495
   41        0.016   0.014   3.465   0.000   3.494
   42        0.018   0.027   3.464   0.000   3.509
```

With the density held, and LDAUU = -0.05 and LDAUJ = -0.05:

```
DAV:   5    -0.566028741302E+03   -0.98080E-07   -0.98162E-07  3054   0.981E-03
DAV:   6    -0.566028741379E+03   -0.76849E-07   -0.76458E-07  3054   0.857E-03
   1 F= -.56602874E+03 E0= -.56602874E+03  d E =-.240484E-16  mag=    35.0000

 total charge
# of ion       s       p       d       f       tot
    1        2.111   6.266   5.673   0.005  14.055
   39        2.118   6.289   5.695   0.011  14.113
   40        2.109   6.262   5.691   0.005  14.067
   41        2.109   6.262   5.691   0.005  14.068
   42        2.120   6.296   5.684   0.010  14.110

 magnetization (x)
# of ion       s       p       d       f       tot
    1        0.016   0.014   3.489   0.000   3.518
   39        0.021   0.028   3.441   0.000   3.490
   40        0.016   0.014   3.465   0.000   3.495
   41        0.016   0.014   3.465   0.000   3.494
   42        0.018   0.027   3.464   0.000   3.509
```

Self-consistent, with LDAUU = 0.05 and LDAUJ = 0.05:

```
DAV:   9    -0.566599287603E+03    0.78265E-06   -0.34353E-06  3081   0.391E-02    0.811E-03
DAV:  10    -0.566599287732E+03   -0.12871E-06   -0.28272E-06  3036   0.157E-02
   1 F= -.56659929E+03 E0= -.56659929E+03  d E =-.155338E-15  mag=    35.0000

spin component  1
  0.9177 -0.0111  0.0007 -0.0037  0.0034
 -0.0111  0.9277 -0.0007 -0.0024  0.0037
  0.0007 -0.0007  0.9155  0.0005  0.0003
 -0.0037 -0.0024  0.0005  0.9248  0.0157
  0.0034  0.0037  0.0003  0.0157  0.9134
spin component  2
  0.1633  0.0536  0.0016  0.1537 -0.2283
  0.0536  0.1616 -0.0106  0.1238 -0.1551
  0.0016 -0.0106  0.0235  0.0019  0.0071
  0.1537  0.1238  0.0019  0.3144 -0.2441
 -0.2283 -0.1551  0.0071 -0.2441  0.4486
```

The traces are 4.5991 + 1.1114 = 5.7105.

Self-consistent, with LDAUU = -0.05 and LDAUJ = -0.05:

```
DAV:   9    -0.566028557655E+03   -0.78515E-06   -0.44478E-06  3585   0.150E-02    0.292E-02
DAV:  10    -0.566028558667E+03   -0.10122E-05   -0.32161E-06  3081   0.211E-02
   1 F= -.56602856E+03 E0= -.56602856E+03  d E =-.347254E-16  mag=    35.0000

spin component  1
  0.9174 -0.0111  0.0007 -0.0037  0.0033
 -0.0111  0.9275 -0.0007 -0.0024  0.0037
  0.0007 -0.0007  0.9153  0.0005  0.0003
 -0.0037 -0.0024  0.0005  0.9246  0.0157
  0.0033  0.0037  0.0003  0.0157  0.9133
spin component  2
  0.1625  0.0536  0.0016  0.1533 -0.2273
  0.0536  0.1607 -0.0104  0.1237 -0.1548
  0.0016 -0.0104  0.0233  0.0019  0.0070
  0.1533  0.1237  0.0019  0.3132 -0.2437
 -0.2273 -0.1548  0.0070 -0.2437  0.4466
```

The traces are 4.5981 + 1.1063 = 5.7044.

With the density held, and LDAUU = 0.1 and LDAUJ = -0.1:

```
DAV:   5    -0.566663977974E+03   -0.18152E-06   -0.18105E-06  3306   0.133E-02
DAV:   6    -0.566663978104E+03   -0.13017E-06   -0.13085E-06  3162   0.990E-03
   1 F= -.56666398E+03 E0= -.56666398E+03  d E =-.137088E-16  mag=    35.0000

 total charge
# of ion       s       p       d       f       tot
    1        2.111   6.266   5.669   0.005  14.051
   39        2.118   6.289   5.695   0.011  14.113
   40        2.109   6.262   5.691   0.005  14.067
   41        2.109   6.262   5.691   0.005  14.068
   42        2.120   6.296   5.684   0.010  14.110

 magnetization (x)
# of ion       s       p       d       f       tot
    1        0.016   0.014   3.503   0.000   3.533
   39        0.021   0.028   3.441   0.000   3.490
   40        0.016   0.014   3.465   0.000   3.495
   41        0.016   0.014   3.465   0.000   3.494
   42        0.018   0.027   3.464   0.000   3.509
```

With the density held, and LDAUU = -0.1 and LDAUJ = 0.1:

```
DAV:   5    -0.565965819531E+03   -0.16666E-06   -0.16635E-06  3261   0.130E-02
DAV:   6    -0.565965819657E+03   -0.12606E-06   -0.12624E-06  3072   0.990E-03
   1 F= -.56596582E+03 E0= -.56596582E+03  d E =-.452909E-14  mag=    35.0000

 total charge
# of ion       s       p       d       f       tot
    1        2.110   6.266   5.698   0.005  14.080
   39        2.118   6.289   5.695   0.011  14.113
   40        2.109   6.262   5.691   0.005  14.067
   41        2.109   6.262   5.691   0.005  14.068
   42        2.120   6.296   5.684   0.010  14.110

 magnetization (x)
# of ion       s       p       d       f       tot
    1        0.016   0.014   3.461   0.000   3.490
   39        0.021   0.028   3.441   0.000   3.490
   40        0.016   0.014   3.465   0.000   3.495
   41        0.016   0.014   3.465   0.000   3.494
   42        0.018   0.027   3.464   0.000   3.509
```

Self-consistent, with LDAUU = 0.1 and LDAUJ = -0.1:

```
DAV:   9    -0.566663724303E+03   -0.70373E-06   -0.48582E-06  3306   0.225E-02    0.148E-02
DAV:  10    -0.566663727279E+03   -0.29757E-05   -0.31383E-06  3171   0.305E-02
   1 F= -.56666373E+03 E0= -.56666373E+03  d E =-.111057E-16  mag=    35.0000

spin component  1
  0.9188 -0.0109  0.0007 -0.0036  0.0032
 -0.0109  0.9286 -0.0007 -0.0023  0.0036
  0.0007 -0.0007  0.9165  0.0005  0.0003
 -0.0036 -0.0023  0.0005  0.9257  0.0154
  0.0032  0.0036  0.0003  0.0154  0.9149
spin component  2
  0.1610  0.0536  0.0015  0.1527 -0.2252
  0.0536  0.1591 -0.0102  0.1234 -0.1541
  0.0015 -0.0102  0.0229  0.0017  0.0070
  0.1527  0.1234  0.0017  0.3113 -0.2428
 -0.2252 -0.1541  0.0070 -0.2428  0.4425
```

The traces are 4.6045 + 1.0968 = 5.7013.

Self-consistent, with LDAUU = -0.1 and LDAUJ = 0.1:

```
DAV:   9    -0.565965689235E+03   -0.63977E-06   -0.62429E-06  3486   0.252E-02    0.117E-02
DAV:  10    -0.565965687436E+03    0.17989E-05   -0.52734E-06  3405   0.310E-02
   1 F= -.56596569E+03 E0= -.56596569E+03  d E =-.131689E-14  mag=    35.0000

spin component  1
  0.9165 -0.0113  0.0007 -0.0038  0.0036
 -0.0113  0.9267 -0.0007 -0.0025  0.0038
  0.0007 -0.0007  0.9144  0.0005  0.0003
 -0.0038 -0.0025  0.0005  0.9237  0.0161
  0.0036  0.0038  0.0003  0.0161  0.9120
spin component  2
  0.1645  0.0536  0.0016  0.1541 -0.2299
  0.0536  0.1630 -0.0108  0.1241 -0.1556
  0.0016 -0.0108  0.0239  0.0019  0.0073
  0.1541  0.1241  0.0019  0.3160 -0.2446
 -0.2299 -0.1556  0.0073 -0.2446  0.4517
```

The traces are 4.5933 + 1.1191 = 5.7124.

For shifts of ±0.1 eV, χ₀ = (5.705 − 5.662) / 0.2 = 0.21500 and χ = (5.7129 − 5.7007) / 0.2 = 0.06100 electrons per eV. So U = 1/χ − 1/χ₀ = 16.39 − 4.65 = 11.74 eV, which the rounding of the printed numbers leaves uncertain by 0.18.

The energy falls by Nα + χα²/2, so the last cycles' energies give the same quantities by another road: χ₀ = (2 × (-566.3138311) − (-566.8855874) − (-565.7442104)) / 0.1² = 0.21356, and χ = (2 × (-566.3138307) − (-566.8849409) − (-565.7434750)) / 0.1² = 0.07545. From these U = 8.57 eV.

For shifts of ±0.05 eV, χ₀ = (5.695 − 5.673) / 0.1 = 0.22000 and χ = (5.7105 − 5.7044) / 0.1 = 0.06100 electrons per eV. So U = 1/χ − 1/χ₀ = 16.39 − 4.55 = 11.85 eV, which the rounding of the printed numbers leaves uncertain by 0.36.

The energy falls by Nα + χα²/2, so the last cycles' energies give the same quantities by another road: χ₀ = (2 × (-566.3138311) − (-566.5994531) − (-566.0287414)) / 0.05² = 0.21295, and χ = (2 × (-566.3138307) − (-566.5992877) − (-566.0285587)) / 0.05² = 0.07399. From these U = 8.82 eV.

For Hund's J the two spins are counted apart. With the density held they are half the sum and half the difference of the charge and the moment.

| Run | Lowering of ↑ (eV) | Of ↓ (eV) | ↑ electrons | ↓ electrons |
| --- | --- | --- | --- | --- |
| bare | 0.1 | 0.1 | 4.5860 | 1.1190 |
| bare | -0.1 | -0.1 | 4.5790 | 1.0830 |
| bare | 0.1 | -0.1 | 4.5860 | 1.0830 |
| bare | -0.1 | 0.1 | 4.5795 | 1.1185 |
| screened | 0.1 | 0.1 | 4.5988 | 1.1141 |
| screened | -0.1 | -0.1 | 4.5976 | 1.1031 |
| screened | 0.1 | -0.1 | 4.6045 | 1.0968 |
| screened | -0.1 | 0.1 | 4.5933 | 1.1191 |

Half the sum of the two kinds of shift's slopes is the answer to ↑ alone, and half their difference that to ↓ alone. With a row for each spin that answers and a column for each that is shifted, χ₀ = [[0.0338, 0.0013], [0.0012, 0.1788]] and χ = [[0.0310, -0.0250], [-0.0282, 0.0833]]. Then f = χ⁻¹ − χ₀⁻¹ = [[14.77, 13.54], [15.28, 10.94]] eV, and J = (f↑↓ + f↓↑ − f↑↑ − f↓↓) / 4 = 0.78 eV. With no numerical error f↑↓ and f↓↑ would be equal. That formula weighs the two spins equally. Under opposite shifts they really change by a = 0.0560 and b = -0.1115 per eV, and with those weights J = −((f↑↑ − f↓↑)a + (f↑↓ − f↓↓)b) / (2(a − b)) = 0.95 eV. The latter is the one quoted, and moving the printed numbers at random by their rounding moves it by 0.170 eV.

#### Co (atom 9), in a cell of 42 atoms

The cell is the primitive one, which puts the shifted atom's nearest image 6.44 Å away, and the k-mesh is 3×3×1. The shifted atom is made a species of its own, so these outputs number the ions anew, with it as ion 1. Of the other Co, ion 39 lies 6.48 Å from it, ion 40 lies 3.72 Å from it, ion 41 lies 6.52 Å from it, ion 42 lies 3.71 Å from it.

The main lines of the ground state's input and its cycles, both from its last start if it needed several, the shell's occupation matrix for each spin, and the charges and moments:

```
ENCUT = 500
LASPH = True
LMAXMIX = 6
EDIFF = 1.26e-05
ISMEAR = 0
SIGMA = 0.03
ISPIN = 2
METAGGA = R2SCAN
LDAU = True
LDAUTYPE = 3
LDAUL = 2 -1 -1 -1 -1 2
LDAUU = 0 0 0 0 0 0
LDAUJ = 0 0 0 0 0 0
ISTART = 1
ICHARG = 0
```

```
       N       E                     dE             d eps       ncg     rms          rms(c)
DAV:   1    -0.566313849094E+03   -0.56631E+03   -0.17449E-05  4386   0.220E-02    0.399E-03
DAV:   2    -0.566313849304E+03   -0.20979E-06   -0.24673E-06  3837   0.239E-02    0.338E-03
DAV:   3    -0.566313849534E+03   -0.22985E-06   -0.20553E-06  3621   0.143E-02    0.315E-03
DAV:   4    -0.566313849717E+03   -0.18363E-06   -0.17617E-06  3342   0.170E-02    0.316E-03
DAV:   5    -0.566313849783E+03   -0.65789E-07   -0.11791E-06  3153   0.129E-02
   1 F= -.56631385E+03 E0= -.56631385E+03  d E =-.149120E-15  mag=    35.0000
```

```
spin component  1
  0.9208  0.0146 -0.0001 -0.0000 -0.0000
  0.0146  0.9282  0.0000  0.0000 -0.0001
 -0.0001  0.0000  0.9229 -0.0001 -0.0000
 -0.0000  0.0000 -0.0001  0.9282 -0.0146
 -0.0000 -0.0001 -0.0000 -0.0146  0.9208
spin component  2
  0.4570 -0.3668  0.0019  0.0018 -0.0001
 -0.3668  0.5714 -0.0021  0.0007  0.0010
  0.0019 -0.0021  0.0299  0.0007  0.0014
  0.0018  0.0007  0.0007  0.5721  0.3673
 -0.0001  0.0010  0.0014  0.3673  0.4548
```

```
 total charge
# of ion       s       p       d       f       tot
    1        2.128   6.183   6.680   0.004  14.995
   39        2.127   6.180   6.683   0.004  14.994
   40        2.128   6.183   6.680   0.004  14.995
   41        2.127   6.180   6.683   0.004  14.994
   42        2.128   6.182   6.680   0.004  14.995

 magnetization (x)
# of ion       s       p       d       f       tot
    1        0.009   0.007   2.530   0.000   2.546
   39        0.010   0.007   2.526   0.000   2.543
   40        0.009   0.007   2.530   0.000   2.546
   41        0.010   0.007   2.526   0.000   2.543
   42        0.009   0.007   2.530   0.000   2.546
```

The two traces add to 4.6209 + 2.0852 = 6.7061 d electrons. The table of charges is a slightly different projection, and has 6.680. A run with the density held has this input, and a self-consistent one ICHARG = 1 in place of 11:

```
ENCUT = 500
LASPH = True
LMAXMIX = 6
EDIFF = 1.26e-05
ISMEAR = 0
SIGMA = 0.03
ISPIN = 2
METAGGA = R2SCAN
LDAU = True
LDAUTYPE = 3
LDAUL = 2 -1 -1 -1 -1 2
LDAUU = 0.1 0.0 0.0 0.0 0.0 0.0
LDAUJ = 0.1 0.0 0.0 0.0 0.0 0.0
ISTART = 1
ICHARG = 11
```

With the density held, and LDAUU = 0 and LDAUJ = 0, which should give back the ground state:

```
DAV:   5    -0.566313850070E+03   -0.45111E-07   -0.44899E-07  3027   0.922E-03
DAV:   6    -0.566313850109E+03   -0.38664E-07   -0.38421E-07  3027   0.649E-03
   1 F= -.56631385E+03 E0= -.56631385E+03  d E =-.121400E-15  mag=    35.0000

 total charge
# of ion       s       p       d       f       tot
    1        2.128   6.183   6.680   0.004  14.995
   39        2.127   6.180   6.683   0.004  14.994
   40        2.128   6.183   6.680   0.004  14.995
   41        2.127   6.180   6.683   0.004  14.994
   42        2.128   6.182   6.680   0.004  14.995

 magnetization (x)
# of ion       s       p       d       f       tot
    1        0.009   0.007   2.530   0.000   2.546
   39        0.010   0.007   2.526   0.000   2.543
   40        0.009   0.007   2.530   0.000   2.546
   41        0.010   0.007   2.526   0.000   2.543
   42        0.009   0.007   2.530   0.000   2.546
```

With the density held, and LDAUU = 0.1 and LDAUJ = 0.1:

```
DAV:   5    -0.566985313335E+03   -0.17291E-06   -0.17324E-06  3027   0.144E-02
DAV:   6    -0.566985313465E+03   -0.13055E-06   -0.13027E-06  3027   0.106E-02
   1 F= -.56698531E+03 E0= -.56698531E+03  d E =-.121802E-15  mag=    35.0000

 total charge
# of ion       s       p       d       f       tot
    1        2.128   6.183   6.697   0.004  15.012
   39        2.127   6.180   6.683   0.004  14.994
   40        2.128   6.182   6.679   0.004  14.994
   41        2.127   6.180   6.683   0.004  14.994
   42        2.128   6.182   6.679   0.004  14.994

 magnetization (x)
# of ion       s       p       d       f       tot
    1        0.009   0.007   2.519   0.000   2.535
   39        0.010   0.007   2.526   0.000   2.543
   40        0.009   0.007   2.531   0.000   2.547
   41        0.010   0.007   2.526   0.000   2.543
   42        0.009   0.007   2.531   0.000   2.547
```

With the density held, and LDAUU = -0.1 and LDAUJ = -0.1:

```
DAV:   5    -0.565644080968E+03   -0.17748E-06   -0.17723E-06  3027   0.145E-02
DAV:   6    -0.565644081102E+03   -0.13479E-06   -0.13440E-06  3027   0.107E-02
   1 F= -.56564408E+03 E0= -.56564408E+03  d E =-.121346E-15  mag=    35.0000

 total charge
# of ion       s       p       d       f       tot
    1        2.128   6.183   6.664   0.004  14.979
   39        2.127   6.180   6.683   0.004  14.994
   40        2.128   6.183   6.681   0.004  14.996
   41        2.127   6.180   6.683   0.004  14.994
   42        2.128   6.182   6.681   0.004  14.996

 magnetization (x)
# of ion       s       p       d       f       tot
    1        0.009   0.007   2.540   0.000   2.557
   39        0.010   0.007   2.526   0.000   2.543
   40        0.009   0.007   2.529   0.000   2.545
   41        0.010   0.007   2.526   0.000   2.543
   42        0.009   0.007   2.529   0.000   2.545
```

Self-consistent, with LDAUU = 0.1 and LDAUJ = 0.1:

```
DAV:   9    -0.566984760486E+03   -0.30403E-06   -0.29791E-06  3216   0.184E-02    0.663E-03
DAV:  10    -0.566984761539E+03   -0.10528E-05   -0.23043E-06  3126   0.221E-02
   1 F= -.56698476E+03 E0= -.56698476E+03  d E =-.111987E-10  mag=    35.0000

spin component  1
  0.9210  0.0145 -0.0001 -0.0000 -0.0000
  0.0145  0.9283  0.0000  0.0000 -0.0001
 -0.0001  0.0000  0.9231 -0.0001 -0.0000
 -0.0000  0.0000 -0.0001  0.9283 -0.0145
 -0.0000 -0.0001 -0.0000 -0.0145  0.9209
spin component  2
  0.4585 -0.3661  0.0019  0.0018 -0.0001
 -0.3661  0.5724 -0.0021  0.0007  0.0010
  0.0019 -0.0021  0.0304  0.0007  0.0014
  0.0018  0.0007  0.0007  0.5731  0.3666
 -0.0001  0.0010  0.0014  0.3666  0.4563
```

The traces are 4.6216 + 2.0907 = 6.7123.

Self-consistent, with LDAUU = -0.1 and LDAUJ = -0.1:

```
DAV:   9    -0.565643566274E+03   -0.27970E-06   -0.31239E-06  3216   0.164E-02    0.651E-03
DAV:  10    -0.565643566089E+03    0.18475E-06   -0.20789E-06  3108   0.263E-02
   1 F= -.56564357E+03 E0= -.56564357E+03  d E =-.438289E-16  mag=    35.0000

spin component  1
  0.9207  0.0147 -0.0001 -0.0000 -0.0000
  0.0147  0.9281  0.0000  0.0000 -0.0001
 -0.0001  0.0000  0.9227 -0.0001 -0.0000
 -0.0000  0.0000 -0.0001  0.9280 -0.0147
 -0.0000 -0.0001 -0.0000 -0.0147  0.9206
spin component  2
  0.4555 -0.3675  0.0018  0.0018 -0.0001
 -0.3675  0.5704 -0.0021  0.0007  0.0010
  0.0018 -0.0021  0.0294  0.0007  0.0013
  0.0018  0.0007  0.0007  0.5711  0.3680
 -0.0001  0.0010  0.0013  0.3680  0.4534
```

The traces are 4.6201 + 2.0798 = 6.6999.

With the density held, and LDAUU = 0.05 and LDAUJ = 0.05:

```
DAV:   5    -0.566649367436E+03   -0.12376E-06   -0.12378E-06  3027   0.114E-02
DAV:   6    -0.566649367534E+03   -0.98036E-07   -0.97835E-07  3027   0.101E-02
   1 F= -.56664937E+03 E0= -.56664937E+03  d E =-.121540E-15  mag=    35.0000

 total charge
# of ion       s       p       d       f       tot
    1        2.128   6.183   6.689   0.004  15.004
   39        2.127   6.180   6.683   0.004  14.994
   40        2.128   6.182   6.680   0.004  14.995
   41        2.127   6.180   6.683   0.004  14.994
   42        2.128   6.182   6.680   0.004  14.995

 magnetization (x)
# of ion       s       p       d       f       tot
    1        0.009   0.007   2.525   0.000   2.541
   39        0.010   0.007   2.526   0.000   2.543
   40        0.009   0.007   2.531   0.000   2.547
   41        0.010   0.007   2.526   0.000   2.543
   42        0.009   0.007   2.530   0.000   2.547
```

With the density held, and LDAUU = -0.05 and LDAUJ = -0.05:

```
DAV:   5    -0.565978755636E+03   -0.12283E-06   -0.12262E-06  3027   0.117E-02
DAV:   6    -0.565978755733E+03   -0.96283E-07   -0.96335E-07  3027   0.996E-03
   1 F= -.56597876E+03 E0= -.56597876E+03  d E =-.121351E-15  mag=    35.0000

 total charge
# of ion       s       p       d       f       tot
    1        2.128   6.183   6.672   0.004  14.987
   39        2.127   6.180   6.683   0.004  14.994
   40        2.128   6.183   6.681   0.004  14.996
   41        2.127   6.180   6.683   0.004  14.994
   42        2.128   6.182   6.681   0.004  14.996

 magnetization (x)
# of ion       s       p       d       f       tot
    1        0.009   0.007   2.535   0.000   2.552
   39        0.010   0.007   2.526   0.000   2.543
   40        0.009   0.007   2.530   0.000   2.546
   41        0.010   0.007   2.526   0.000   2.543
   42        0.009   0.007   2.529   0.000   2.546
```

Self-consistent, with LDAUU = 0.05 and LDAUJ = 0.05:

```
DAV:   9    -0.566649226579E+03   -0.40134E-07   -0.26979E-06  3054   0.136E-02    0.499E-03
DAV:  10    -0.566649227132E+03   -0.55321E-06   -0.21000E-06  3027   0.172E-02
   1 F= -.56664923E+03 E0= -.56664923E+03  d E =-.186714E-15  mag=    35.0000

spin component  1
  0.9209  0.0146 -0.0001 -0.0000 -0.0000
  0.0146  0.9283  0.0000  0.0000 -0.0001
 -0.0001  0.0000  0.9230 -0.0001 -0.0000
 -0.0000  0.0000 -0.0001  0.9282 -0.0146
 -0.0000 -0.0001 -0.0000 -0.0146  0.9208
spin component  2
  0.4577 -0.3665  0.0019  0.0018 -0.0001
 -0.3665  0.5719 -0.0021  0.0007  0.0010
  0.0019 -0.0021  0.0302  0.0007  0.0014
  0.0018  0.0007  0.0007  0.5726  0.3670
 -0.0001  0.0010  0.0014  0.3670  0.4555
```

The traces are 4.6212 + 2.0879 = 6.7091.

Self-consistent, with LDAUU = -0.05 and LDAUJ = -0.05:

```
DAV:   9    -0.565978629970E+03   -0.82630E-06   -0.43567E-06  3090   0.136E-02    0.513E-03
DAV:  10    -0.565978630204E+03   -0.23323E-06   -0.22217E-06  2982   0.177E-02
   1 F= -.56597863E+03 E0= -.56597863E+03  d E =-.686030E-16  mag=    35.0000

spin component  1
  0.9208  0.0147 -0.0001 -0.0000 -0.0000
  0.0147  0.9282  0.0000  0.0000 -0.0001
 -0.0001  0.0000  0.9228 -0.0001 -0.0000
 -0.0000  0.0000 -0.0001  0.9281 -0.0147
 -0.0000 -0.0001 -0.0000 -0.0147  0.9207
spin component  2
  0.4562 -0.3672  0.0018  0.0018 -0.0001
 -0.3672  0.5709 -0.0021  0.0007  0.0010
  0.0018 -0.0021  0.0297  0.0007  0.0014
  0.0018  0.0007  0.0007  0.5717  0.3677
 -0.0001  0.0010  0.0014  0.3677  0.4541
```

The traces are 4.6206 + 2.0826 = 6.7032.

With the density held, and LDAUU = 0.1 and LDAUJ = -0.1:

```
DAV:   5    -0.566568252535E+03   -0.17409E-06   -0.17423E-06  3027   0.142E-02
DAV:   6    -0.566568252667E+03   -0.13218E-06   -0.13216E-06  3027   0.109E-02
   1 F= -.56656825E+03 E0= -.56656825E+03  d E =-.121346E-15  mag=    35.0000

 total charge
# of ion       s       p       d       f       tot
    1        2.128   6.183   6.670   0.004  14.985
   39        2.127   6.180   6.683   0.004  14.994
   40        2.128   6.183   6.681   0.004  14.996
   41        2.127   6.180   6.683   0.004  14.994
   42        2.128   6.182   6.681   0.004  14.996

 magnetization (x)
# of ion       s       p       d       f       tot
    1        0.009   0.007   2.547   0.000   2.563
   39        0.010   0.007   2.526   0.000   2.543
   40        0.009   0.007   2.529   0.000   2.545
   41        0.010   0.007   2.526   0.000   2.543
   42        0.009   0.007   2.529   0.000   2.545
```

With the density held, and LDAUU = -0.1 and LDAUJ = 0.1:

```
DAV:   5    -0.566061141768E+03   -0.17594E-06   -0.17624E-06  3027   0.147E-02
DAV:   6    -0.566061141901E+03   -0.13296E-06   -0.13251E-06  3027   0.104E-02
   1 F= -.56606114E+03 E0= -.56606114E+03  d E =-.121802E-15  mag=    35.0000

 total charge
# of ion       s       p       d       f       tot
    1        2.128   6.183   6.691   0.004  15.006
   39        2.127   6.180   6.683   0.004  14.994
   40        2.128   6.182   6.679   0.004  14.994
   41        2.127   6.180   6.683   0.004  14.994
   42        2.128   6.182   6.679   0.004  14.994

 magnetization (x)
# of ion       s       p       d       f       tot
    1        0.009   0.007   2.513   0.000   2.529
   39        0.010   0.007   2.526   0.000   2.543
   40        0.010   0.007   2.531   0.000   2.547
   41        0.010   0.007   2.526   0.000   2.543
   42        0.010   0.007   2.531   0.000   2.547
```

Self-consistent, with LDAUU = 0.1 and LDAUJ = -0.1:

```
DAV:   9    -0.566568121019E+03    0.65946E-06   -0.37487E-06  3198   0.345E-02    0.586E-03
DAV:  10    -0.566568120472E+03    0.54663E-06   -0.25856E-06  3099   0.214E-02
   1 F= -.56656812E+03 E0= -.56656812E+03  d E =-.344076E-16  mag=    35.0000

spin component  1
  0.9219  0.0144 -0.0001 -0.0000 -0.0000
  0.0144  0.9292  0.0000  0.0000 -0.0001
 -0.0001  0.0000  0.9238 -0.0001 -0.0000
 -0.0000  0.0000 -0.0001  0.9291 -0.0144
 -0.0000 -0.0001 -0.0000 -0.0144  0.9218
spin component  2
  0.4543 -0.3679  0.0018  0.0018 -0.0001
 -0.3679  0.5696 -0.0021  0.0007  0.0010
  0.0018 -0.0021  0.0290  0.0007  0.0013
  0.0018  0.0007  0.0007  0.5703  0.3684
 -0.0001  0.0010  0.0013  0.3684  0.4522
```

The traces are 4.6258 + 2.0754 = 6.7012.

Self-consistent, with LDAUU = -0.1 and LDAUJ = 0.1:

```
DAV:   9    -0.566061080158E+03   -0.15922E-05   -0.28123E-06  3135   0.210E-02    0.567E-03
DAV:  10    -0.566061082980E+03   -0.28223E-05   -0.25528E-06  3054   0.264E-02
   1 F= -.56606108E+03 E0= -.56606108E+03  d E =-.926968E-11  mag=    35.0000

spin component  1
  0.9198  0.0149 -0.0001 -0.0000 -0.0000
  0.0149  0.9272  0.0000  0.0000 -0.0001
 -0.0001  0.0000  0.9220 -0.0001 -0.0000
 -0.0000  0.0000 -0.0001  0.9272 -0.0149
 -0.0000 -0.0001 -0.0000 -0.0149  0.9197
spin component  2
  0.4596 -0.3657  0.0019  0.0018 -0.0001
 -0.3657  0.5732 -0.0021  0.0007  0.0010
  0.0019 -0.0021  0.0308  0.0007  0.0014
  0.0018  0.0007  0.0007  0.5740  0.3662
 -0.0001  0.0010  0.0014  0.3662  0.4575
```

The traces are 4.6159 + 2.0951 = 6.7110.

For shifts of ±0.1 eV, χ₀ = (6.697 − 6.664) / 0.2 = 0.16500 and χ = (6.7123 − 6.6999) / 0.2 = 0.06200 electrons per eV. So U = 1/χ − 1/χ₀ = 16.13 − 6.06 = 10.07 eV, which the rounding of the printed numbers leaves uncertain by 0.18.

The energy falls by Nα + χα²/2, so the last cycles' energies give the same quantities by another road: χ₀ = (2 × (-566.3138501) − (-566.9853135) − (-565.6440811)) / 0.1² = 0.16943, and χ = (2 × (-566.3138498) − (-566.9847615) − (-565.6435661)) / 0.1² = 0.06281. From these U = 10.02 eV.

For shifts of ±0.05 eV, χ₀ = (6.689 − 6.672) / 0.1 = 0.17000 and χ = (6.7091 − 6.7032) / 0.1 = 0.05900 electrons per eV. So U = 1/χ − 1/χ₀ = 16.95 − 5.88 = 11.07 eV, which the rounding of the printed numbers leaves uncertain by 0.40.

The energy falls by Nα + χα²/2, so the last cycles' energies give the same quantities by another road: χ₀ = (2 × (-566.3138501) − (-566.6493675) − (-565.9787557)) / 0.05² = 0.16922, and χ = (2 × (-566.3138498) − (-566.6492271) − (-565.9786302)) / 0.05² = 0.06311. From these U = 9.94 eV.

For Hund's J the two spins are counted apart. With the density held they are half the sum and half the difference of the charge and the moment.

| Run | Lowering of ↑ (eV) | Of ↓ (eV) | ↑ electrons | ↓ electrons |
| --- | --- | --- | --- | --- |
| bare | 0.1 | 0.1 | 4.6080 | 2.0890 |
| bare | -0.1 | -0.1 | 4.6020 | 2.0620 |
| bare | 0.1 | -0.1 | 4.6085 | 2.0615 |
| bare | -0.1 | 0.1 | 4.6020 | 2.0890 |
| screened | 0.1 | 0.1 | 4.6216 | 2.0907 |
| screened | -0.1 | -0.1 | 4.6201 | 2.0798 |
| screened | 0.1 | -0.1 | 4.6258 | 2.0754 |
| screened | -0.1 | 0.1 | 4.6159 | 2.0951 |

Half the sum of the two kinds of shift's slopes is the answer to ↑ alone, and half their difference that to ↓ alone. With a row for each spin that answers and a column for each that is shifted, χ₀ = [[0.0313, -0.0012], [-0.0013, 0.1363]] and χ = [[0.0285, -0.0210], [-0.0220, 0.0765]]. Then f = χ⁻¹ − χ₀⁻¹ = [[12.51, 11.93], [12.51, 9.24]] eV, and J = (f↑↓ + f↓↑ − f↑↑ − f↓↓) / 4 = 0.67 eV. With no numerical error f↑↓ and f↓↑ would be equal. That formula weighs the two spins equally. Under opposite shifts they really change by a = 0.0495 and b = -0.0985 per eV, and with those weights J = −((f↑↑ − f↓↑)a + (f↑↓ − f↓↓)b) / (2(a − b)) = 0.89 eV. The latter is the one quoted, and moving the printed numbers at random by their rounding moves it by 0.196 eV.

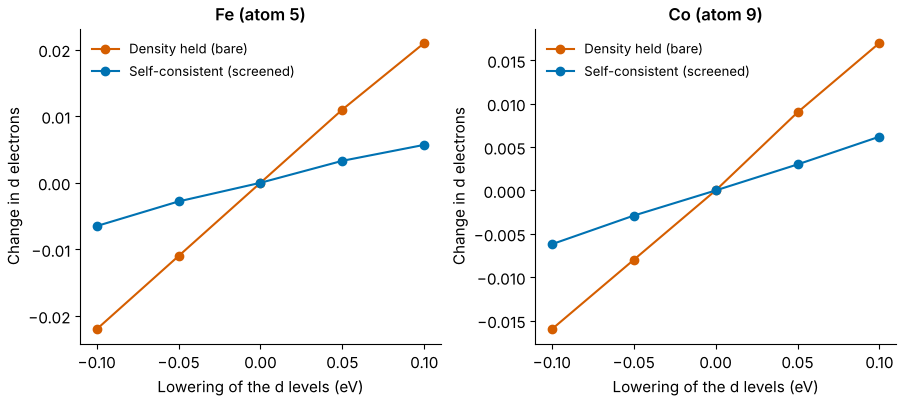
The electrons that one atom's shell gains as its levels are lowered, in the cell of 42 atoms. U is the inverse slope of the screened line less that of the bare one.

#### Results of the linear response

Fe (atom 5) has U = 11.74 eV in the cell of 42 atoms, from the counts. Its errors are 0.18 eV from the printed digits, 3.17 eV from the difference between counts and energies, 0.25 eV from halving the shift (by the energies), or 3.19 eV in quadrature. Its J is 0.95 ± 0.24 eV, with 0.17 from the printed digits, 0.17 from the weighting of the spins.

Co (atom 9) has U = 10.07 eV in the cell of 42 atoms, from the counts. Its errors are 0.18 eV from the printed digits, 0.05 eV from the difference between counts and energies, 0.08 eV from halving the shift (by the energies), or 0.21 eV in quadrature. Its J is 0.89 ± 0.30 eV, with 0.20 from the printed digits, 0.22 from the weighting of the spins.

### The U that is adopted

All of this crystal's polymorphs share one U for each element, so that their results can be compared. It was fixed on polymorph F2, and is rounded to 0.1 eV. Each of Fe and Co takes the U that matches HSE06's moment, since a d shell's sharing of electrons with its neighbours sets bond lengths and magnetic couplings.

| Element | U (eV) | Fixed by |
| --- | --- | --- |
| Fe | 2.1 | HSE06's moment |
| Co | 2.3 | HSE06's moment |

That U was fixed without the runs above, on state F2-407 of polymorph F2, which gave this scan.

A hybrid functional removes part of the same self-interaction error as a U does, with no parameter for each element. So one way to fix U is to ask at which value r²SCAN+U leaves the same moment on the open shell as HSE06 does. That moment measures how far the shell's electrons are shared with its neighbours. All these runs have the cell of 42 atoms, a 3×3×1 k-mesh and a cutoff of 500 eV, so that they can be compared directly. The U has Dudarev's form, in which it stands for U − J, and is the same on every open shell. Every run starts from the orbitals at U = 4 eV, directly or through its neighbours in U, and is restarted if it doesn't settle, sometimes from free atoms. The inputs shown are excerpts, and the cycles shown are the last start's last. HSE06 has PRECFOCK = Fast. In the tables of moments, ion 4 is Fe, ion 5 is Fe, ion 6 is Fe, ion 7 is Fe, ion 8 is Fe, ion 9 is Co, ion 10 is Co, ion 11 is Co, ion 12 is Co, ion 13 is Co.

#### r²SCAN+U at U = 0 eV, in state F2-407

```
DAV:  31    -0.566329582608E+03   -0.35516E-03   -0.33527E-04  5655   0.172E-01    0.502E-02
DAV:  32    -0.566329593953E+03   -0.11345E-04   -0.11500E-04  5205   0.156E-01
   1 F= -.56632959E+03 E0= -.56632959E+03  d E =-.565699E-11  mag=    35.0000

 magnetization (x)
# of ion       s       p       d       f       tot
    4        0.015   0.014   3.483   0.000   3.512
    5        0.015   0.014   3.483   0.000   3.512
    6        0.016   0.014   3.477   0.000   3.507
    7        0.016   0.014   3.477   0.000   3.507
    8        0.026   0.032   3.419  -0.000   3.476
    9        0.010   0.007   2.526   0.000   2.543
   10        0.010   0.007   2.527   0.000   2.544
   11        0.010   0.007   2.526   0.000   2.543
   12        0.010   0.007   2.526   0.000   2.543
   13        0.010   0.007   2.521   0.000   2.538
```

| Spin | Highest filled level (eV) | Lowest empty level (eV) |
| --- | --- | --- |
| 1 | 1.5237 | 4.3619 |
| 2 | 2.5842 | 2.8834 |

The gap is 2.8834 − (2.5842) = 0.2992 eV.

#### r²SCAN+U at U = 2 eV, in state F2-407

```
DAV:  29    -0.558896171363E+03   -0.34811E-03   -0.26880E-04  5070   0.162E-01    0.161E-01
DAV:  30    -0.558896168075E+03    0.32877E-05   -0.10090E-04  4650   0.618E-02
   1 F= -.55889617E+03 E0= -.55889617E+03  d E =-.332126E-11  mag=    35.0000

 magnetization (x)
# of ion       s       p       d       f       tot
    4        0.016   0.016   3.537   0.000   3.569
    5        0.016   0.015   3.536   0.000   3.568
    6        0.017   0.016   3.537   0.000   3.569
    7        0.017   0.016   3.538   0.000   3.570
    8        0.025   0.031   3.497  -0.000   3.554
    9        0.011   0.008   2.608   0.000   2.628
   10        0.011   0.008   2.609   0.000   2.628
   11        0.011   0.008   2.608   0.000   2.627
   12        0.011   0.008   2.609   0.000   2.628
   13        0.011   0.009   2.610   0.000   2.630
```

| Spin | Highest filled level (eV) | Lowest empty level (eV) |
| --- | --- | --- |
| 1 | 1.3124 | 4.4004 |
| 2 | 2.0130 | 3.6220 |

The gap is 3.6220 − (2.0130) = 1.6090 eV.

#### r²SCAN+U at U = 4 eV, in state F2-407

```
ENCUT = 500
LASPH = True
LMAXMIX = 6
EDIFF = 4.2e-05
ISMEAR = 0
SIGMA = 0.03
ISPIN = 2
LDAU = True
LDAUTYPE = 2
LDAUL = -1 2 2 -1 -1
LDAUU = 0 4 4 0 0
LDAUJ = 0 0 0 0 0
METAGGA = R2SCAN
ISTART = 0
ICHARG = 2
```

```
DAV:  62    -0.552349984125E+03   -0.32030E-03   -0.55386E-04  7050   0.140E-01    0.370E-02
DAV:  63    -0.552350013347E+03   -0.29222E-04   -0.13321E-04  5340   0.140E-01
   1 F= -.55235001E+03 E0= -.55235001E+03  d E =-.748408E-35  mag=    34.9999

 magnetization (x)
# of ion       s       p       d       f       tot
    4        0.017   0.017   3.594   0.000   3.628
    5        0.017   0.017   3.593   0.000   3.627
    6        0.017   0.017   3.594   0.000   3.629
    7        0.017   0.017   3.595   0.000   3.629
    8        0.025   0.031   3.560  -0.000   3.616
    9        0.012   0.010   2.670   0.000   2.691
   10        0.012   0.010   2.670   0.000   2.692
   11        0.012   0.010   2.669   0.000   2.691
   12        0.012   0.010   2.670   0.000   2.691
   13        0.012   0.010   2.671   0.000   2.693
```

| Spin | Highest filled level (eV) | Lowest empty level (eV) |
| --- | --- | --- |
| 1 | 1.1500 | 4.4299 |
| 2 | 1.4409 | 4.3700 |

The gap is 4.3700 − (1.4409) = 2.9291 eV.

#### r²SCAN+U at U = 6 eV, in state F2-407

```
DAV:   9    -0.546479501487E+03   -0.47804E-03   -0.41489E-03 10275   0.479E-01    0.737E-02
DAV:  10    -0.546479503679E+03   -0.21924E-05   -0.38218E-04  8310   0.198E-01
   1 F= -.54647950E+03 E0= -.54647950E+03  d E =-.742046E-43  mag=    35.0000

 magnetization (x)
# of ion       s       p       d       f       tot
    4        0.018   0.018   3.639   0.000   3.675
    5        0.018   0.018   3.639   0.000   3.675
    6        0.018   0.018   3.640   0.000   3.676
    7        0.018   0.018   3.640   0.000   3.677
    8        0.024   0.031   3.609  -0.000   3.664
    9        0.013   0.011   2.717   0.000   2.741
   10        0.013   0.011   2.717   0.000   2.741
   11        0.013   0.011   2.717   0.000   2.740
   12        0.013   0.011   2.717   0.000   2.741
   13        0.013   0.011   2.718   0.000   2.742
```

| Spin | Highest filled level (eV) | Lowest empty level (eV) |
| --- | --- | --- |
| 1 | 1.0369 | 4.4477 |
| 2 | 0.9152 | 4.5297 |

The gap is 4.4477 − (1.0369) = 3.4108 eV.

#### r²SCAN+U at U = 8 eV, in state F2-407

```
DAV:   9    -0.541149367677E+03   -0.60574E-03   -0.69908E-03 10770   0.674E-01    0.784E-02
DAV:  10    -0.541149371824E+03   -0.41469E-05   -0.41034E-04  8400   0.177E-01
   1 F= -.54114937E+03 E0= -.54114937E+03  d E =-.280835E-80  mag=    35.0000

 magnetization (x)
# of ion       s       p       d       f       tot
    4        0.018   0.019   3.675   0.000   3.713
    5        0.018   0.019   3.675   0.000   3.712
    6        0.018   0.019   3.676   0.000   3.713
    7        0.018   0.019   3.676   0.000   3.714
    8        0.024   0.030   3.649  -0.000   3.703
    9        0.013   0.012   2.753   0.000   2.778
   10        0.013   0.012   2.753   0.000   2.778
   11        0.013   0.012   2.753   0.000   2.778
   12        0.013   0.012   2.753   0.000   2.778
   13        0.014   0.012   2.754   0.000   2.779
```

| Spin | Highest filled level (eV) | Lowest empty level (eV) |
| --- | --- | --- |
| 1 | 0.9882 | 4.4652 |
| 2 | 0.9356 | 4.5585 |

The gap is 4.4652 − (0.9882) = 3.4770 eV.

#### r²SCAN+U at U = 10 eV, in state F2-407

```
DAV:   9    -0.536257126731E+03   -0.62278E-03   -0.74366E-03 10800   0.724E-01    0.751E-02
DAV:  10    -0.536257126695E+03    0.36518E-07   -0.41805E-04  8610   0.199E-01
   1 F= -.53625713E+03 E0= -.53625713E+03  d E =-.120017E-20  mag=    35.0000

 magnetization (x)
# of ion       s       p       d       f       tot
    4        0.018   0.020   3.704   0.000   3.742
    5        0.018   0.020   3.704   0.000   3.742
    6        0.018   0.020   3.704   0.000   3.743
    7        0.018   0.020   3.705   0.000   3.743
    8        0.024   0.030   3.681   0.000   3.735
    9        0.014   0.012   2.780   0.000   2.806
   10        0.014   0.012   2.780   0.000   2.806
   11        0.014   0.012   2.780   0.000   2.806
   12        0.014   0.012   2.780   0.000   2.806
   13        0.014   0.012   2.781   0.000   2.807
```

| Spin | Highest filled level (eV) | Lowest empty level (eV) |
| --- | --- | --- |
| 1 | 0.9955 | 4.4804 |
| 2 | 0.9540 | 4.5800 |

The gap is 4.4804 − (0.9955) = 3.4849 eV.

#### HSE06, in state F2-407

```
ENCUT = 500
LASPH = True
LMAXMIX = 6
EDIFF = 0.000168
ISMEAR = 0
SIGMA = 0.03
ISPIN = 2
GGA = PE
LHFCALC = True
HFSCREEN = 0.20787
PRECFOCK = Fast
ISTART = 1
ICHARG = 0
```

```
DAV:   8    -0.230363969401E+03    0.19002E-03   -0.89288E-04  7008   0.333E-01    0.227E-01
DAV:   9    -0.230363926021E+03    0.43380E-04   -0.28179E-04  5440   0.280E-01
   1 F= -.23036393E+03 E0= -.23036393E+03  d E =-.206335E-22  mag=    35.0000

 magnetization (x)
# of ion       s       p       d       f       tot
    4        0.013   0.017   3.538   0.000   3.568
    5        0.013   0.017   3.538   0.000   3.568
    6        0.013   0.018   3.539   0.000   3.569
    7        0.013   0.018   3.539   0.000   3.570
    8        0.022   0.033   3.501  -0.000   3.556
    9        0.009   0.007   2.618   0.000   2.634
   10        0.009   0.007   2.618   0.000   2.634
   11        0.009   0.007   2.617   0.000   2.633
   12        0.009   0.007   2.618   0.000   2.634
   13        0.009   0.007   2.620   0.000   2.636
```

| Spin | Highest filled level (eV) | Lowest empty level (eV) |
| --- | --- | --- |
| 1 | 0.8570 | 4.6906 |
| 2 | 1.1507 | 4.1237 |

The gap is 4.1237 − (1.1507) = 2.9730 eV.

#### Matching, in state F2-407

The gap matches HSE06's at U = 4 + 2 × (2.9730 − 2.9291) / (3.4108 − 2.9291) = 4.18 eV. Between those runs, 0.1 eV of gap is worth 0.42 eV of U.

The gap reaches half of HSE06's at U = 0 + 2 × (1.4865 − 0.2992) / (1.6090 − 0.2992) = 1.81 eV. No shell that gets a U is given a lower one, so that the crystal stays clearly an insulator, as it is in HSE06.

Fe's mean moment is 3.5310 μB in HSE06, and 3.5290 and 3.5872 at U = 2 and 4 eV. So U = 2 + 2 × (3.5310 − 3.5290) / (3.5872 − 3.5290) = 2.07 eV. Atom by atom the same working gives 2.04, 2.07, 2.07, 2.04, 2.13, and those that match have a standard deviation of 0.03 eV. The moment changes by 0.0291 μB per eV there, so its last printed digit is worth 0.03 eV. In quadrature these give ± 0.05 eV, which is numerical only.

Co's mean moment is 2.6182 μB in HSE06, and 2.6088 and 2.6700 at U = 2 and 4 eV. So U = 2 + 2 × (2.6182 − 2.6088) / (2.6700 − 2.6088) = 2.31 eV. Atom by atom the same working gives 2.32, 2.30, 2.30, 2.30, 2.33, and those that match have a standard deviation of 0.01 eV. The moment changes by 0.0306 μB per eV there, so its last printed digit is worth 0.03 eV. In quadrature these give ± 0.04 eV, which is numerical only.

### Wall times of this state's scan and responses

```
VASP, r²SCAN+U at U = 4 eV, begun from free atoms: 42 atoms, 2×2×1 k-mesh, 1555 s with any restarts, on 60 CPU cores (Intel(R) Xeon(R) Processor)
VASP, r²SCAN+U at U = 2 eV, begun from another U's orbitals: 42 atoms, 2×2×1 k-mesh, 694 s with any restarts, on 60 CPU cores (Intel(R) Xeon(R) Processor)
VASP, r²SCAN+U at U = 0 eV, begun from another U's orbitals: 42 atoms, 2×2×1 k-mesh, 977 s with any restarts, on 60 CPU cores (Intel(R) Xeon(R) Processor)
VASP, r²SCAN+U at U = 6 eV, begun from another U's orbitals: 42 atoms, 2×2×1 k-mesh, 362 s with any restarts, on 60 CPU cores (Intel(R) Xeon(R) Processor)
VASP, r²SCAN+U at U = 8 eV, begun from another U's orbitals: 42 atoms, 2×2×1 k-mesh, 388 s with any restarts, on 60 CPU cores (Intel(R) Xeon(R) Processor)
VASP, r²SCAN+U at U = 10 eV, begun from another U's orbitals: 42 atoms, 2×2×1 k-mesh, 459 s with any restarts, on 60 CPU cores (Intel(R) Xeon(R) Processor)
VASP, HSE06, begun from r²SCAN+U's orbitals: 42 atoms, 2×2×1 k-mesh, 4185 s with any restarts, on 32 CPU cores (Intel(R) Xeon(R) Processor)
VASP, r²SCAN's ground state, from free atoms: 42 atoms, 3×3×1 k-mesh, 5912 s with any restarts, on 60 CPU cores (Intel(R) Xeon(R) Processor)
VASP, r²SCAN, with the density held, after a shift of 0 eV on atom 5: 42 atoms, 3×3×1 k-mesh, 58 s with any restarts, on 60 CPU cores (Intel(R) Xeon(R) Processor)
VASP, r²SCAN, with the density held, after a shift of 0.1 eV on atom 5: 42 atoms, 3×3×1 k-mesh, 71 s with any restarts, on 60 CPU cores (Intel(R) Xeon(R) Processor)
VASP, r²SCAN, with the density held, after a shift of -0.1 eV on atom 5: 42 atoms, 3×3×1 k-mesh, 81 s with any restarts, on 60 CPU cores (Intel(R) Xeon(R) Processor)
VASP, r²SCAN, self-consistent, after a shift of 0.1 eV on atom 5: 42 atoms, 3×3×1 k-mesh, 153 s with any restarts, on 60 CPU cores (Intel(R) Xeon(R) Processor)
VASP, r²SCAN, self-consistent, after a shift of -0.1 eV on atom 5: 42 atoms, 3×3×1 k-mesh, 129 s with any restarts, on 60 CPU cores (Intel(R) Xeon(R) Processor)
VASP, r²SCAN, with the density held, after a shift of 0.05 eV on atom 5: 42 atoms, 3×3×1 k-mesh, 85 s with any restarts, on 60 CPU cores (Intel(R) Xeon(R) Processor)
VASP, r²SCAN, with the density held, after a shift of -0.05 eV on atom 5: 42 atoms, 3×3×1 k-mesh, 82 s with any restarts, on 60 CPU cores (Intel(R) Xeon(R) Processor)
VASP, r²SCAN, self-consistent, after a shift of 0.05 eV on atom 5: 42 atoms, 3×3×1 k-mesh, 147 s with any restarts, on 60 CPU cores (Intel(R) Xeon(R) Processor)
VASP, r²SCAN, self-consistent, after a shift of -0.05 eV on atom 5: 42 atoms, 3×3×1 k-mesh, 132 s with any restarts, on 60 CPU cores (Intel(R) Xeon(R) Processor)
VASP, r²SCAN, with the density held, after opposite shifts of 0.1 eV on atom 5: 42 atoms, 3×3×1 k-mesh, 86 s with any restarts, on 60 CPU cores (Intel(R) Xeon(R) Processor)
VASP, r²SCAN, with the density held, after opposite shifts of -0.1 eV on atom 5: 42 atoms, 3×3×1 k-mesh, 78 s with any restarts, on 60 CPU cores (Intel(R) Xeon(R) Processor)
VASP, r²SCAN, self-consistent, after opposite shifts of 0.1 eV on atom 5: 42 atoms, 3×3×1 k-mesh, 137 s with any restarts, on 60 CPU cores (Intel(R) Xeon(R) Processor)
VASP, r²SCAN, self-consistent, after opposite shifts of -0.1 eV on atom 5: 42 atoms, 3×3×1 k-mesh, 139 s with any restarts, on 60 CPU cores (Intel(R) Xeon(R) Processor)
VASP, r²SCAN's ground state, from free atoms: 42 atoms, 3×3×1 k-mesh, 6198 s with any restarts, on 60 CPU cores (Intel(R) Xeon(R) Processor)
VASP, r²SCAN, with the density held, after a shift of 0 eV on atom 9: 42 atoms, 3×3×1 k-mesh, 79 s with any restarts, on 60 CPU cores (Intel(R) Xeon(R) Processor)
VASP, r²SCAN, with the density held, after a shift of 0.1 eV on atom 9: 42 atoms, 3×3×1 k-mesh, 96 s with any restarts, on 60 CPU cores (Intel(R) Xeon(R) Processor)
VASP, r²SCAN, with the density held, after a shift of -0.1 eV on atom 9: 42 atoms, 3×3×1 k-mesh, 98 s with any restarts, on 60 CPU cores (Intel(R) Xeon(R) Processor)
VASP, r²SCAN, self-consistent, after a shift of 0.1 eV on atom 9: 42 atoms, 3×3×1 k-mesh, 175 s with any restarts, on 60 CPU cores (Intel(R) Xeon(R) Processor)
VASP, r²SCAN, self-consistent, after a shift of -0.1 eV on atom 9: 42 atoms, 3×3×1 k-mesh, 176 s with any restarts, on 60 CPU cores (Intel(R) Xeon(R) Processor)
VASP, r²SCAN, with the density held, after a shift of 0.05 eV on atom 9: 42 atoms, 3×3×1 k-mesh, 92 s with any restarts, on 60 CPU cores (Intel(R) Xeon(R) Processor)
VASP, r²SCAN, with the density held, after a shift of -0.05 eV on atom 9: 42 atoms, 3×3×1 k-mesh, 90 s with any restarts, on 60 CPU cores (Intel(R) Xeon(R) Processor)
VASP, r²SCAN, self-consistent, after a shift of 0.05 eV on atom 9: 42 atoms, 3×3×1 k-mesh, 157 s with any restarts, on 60 CPU cores (Intel(R) Xeon(R) Processor)
VASP, r²SCAN, self-consistent, after a shift of -0.05 eV on atom 9: 42 atoms, 3×3×1 k-mesh, 164 s with any restarts, on 60 CPU cores (Intel(R) Xeon(R) Processor)
VASP, r²SCAN, with the density held, after opposite shifts of 0.1 eV on atom 9: 42 atoms, 3×3×1 k-mesh, 96 s with any restarts, on 60 CPU cores (Intel(R) Xeon(R) Processor)
VASP, r²SCAN, with the density held, after opposite shifts of -0.1 eV on atom 9: 42 atoms, 3×3×1 k-mesh, 98 s with any restarts, on 60 CPU cores (Intel(R) Xeon(R) Processor)
VASP, r²SCAN, self-consistent, after opposite shifts of 0.1 eV on atom 9: 42 atoms, 3×3×1 k-mesh, 172 s with any restarts, on 60 CPU cores (Intel(R) Xeon(R) Processor)
VASP, r²SCAN, self-consistent, after opposite shifts of -0.1 eV on atom 9: 42 atoms, 3×3×1 k-mesh, 177 s with any restarts, on 60 CPU cores (Intel(R) Xeon(R) Processor)
```

### Limits

The open shells' moments start parallel. That need not be the lowest spin order, so gaps in another order or on another k-mesh will differ. There is no spin–orbit coupling, and the atoms are held where r²SCAN+rVV10 put them. The runs leave out rVV10. A U belongs to the projectors on which it acts, here those of VASP's Fe_sv_GW, Co_sv_GW, and doesn't carry over to another code or another PAW file. Only the atoms named were shifted. Any other kind of site may answer differently, which the errors leave out. A matched U is a fit to HSE06, and the linear response's is a curvature of r²SCAN's energy, so the two need not agree, and neither's error covers their difference. The scan gives the same U to every open shell, so its gaps answer to those shells together. The response is from one cell only, whose size is untested, for Fe (atom 5), Co (atom 9). The adopted U was fixed earlier, on state F2-407 of polymorph F2, and can differ from this state's.

